# Simulated properties of Rb3Er2Cl3O12, polymorph S7

The nominal charges in Rb3Er2Cl3O12 are Rb +1, Er +3, Cl +5 and O -2. A structure search gave the polymorphs and their orderings their names. “The learned potential” is the interatomic potential of that search. Our DFT code, like VASP, is a plane-wave DFT code. These logs supplement a report on the compound, whose other calculations supply the inputs that aren't derived here.

S7, an ordered state, as partly relaxed in r²SCAN+rVV10 with no U, in fractional coordinates:
P1; a 6.215, b 6.270, c 20.125, α 91.6, β 94.1, γ 90.9
Rb 0.490 0.810 0.362
Rb 0.938 0.800 0.190
Rb 0.858 0.349 0.851
Rb 0.004 0.315 0.364
Rb 0.408 0.834 0.853
Rb 0.480 0.283 0.192
Er 0.895 0.307 0.062
Er 0.446 0.329 0.981
Er 0.888 0.852 0.985
Er 0.455 0.784 0.058
Cl 0.502 0.309 0.357
Cl 0.911 0.847 0.845
Cl 0.988 0.814 0.354
Cl 0.351 0.332 0.845
Cl 0.435 0.787 0.198
Cl 0.987 0.303 0.199
O 0.112 0.530 0.993
O 0.588 0.452 0.075
O 0.089 0.636 0.060
O 0.582 0.486 0.665
O 0.628 0.548 0.722
O 0.593 0.669 0.967
O 0.268 0.169 0.498
O 0.864 0.457 0.546
O 0.176 0.727 0.709
O 0.780 0.013 0.491
O 0.785 0.519 0.493
O 0.009 0.228 0.702
O 0.253 0.000 0.983
O 0.748 0.968 0.075
O 0.230 0.107 0.050
O 0.571 0.049 0.722
O 0.585 0.983 0.665
O 0.754 0.185 0.967
O 0.859 0.961 0.545
O 0.364 0.732 0.550
O 0.146 0.236 0.663
O 0.397 0.238 0.542
O 0.277 0.670 0.497
O 0.036 0.733 0.664
Rb has 1 to 4 O at 2.71–3.85 Å (uncounted ones from 3.27); Er has 6 O at 2.14–2.48 Å; O–O contacts of 1.21–1.51 Å.
By those neighbours, the Rb polyhedra share corners with one another and form isolated groups and sheets; the Er polyhedra share corners and edges with one another and form sheets; no two Cl share an anion. All the bonds between cations and anions together form isolated groups and sheets.

A calculation below may use another cell or other axes, or relax the structure again.

## Magnetism of Rb3Er2Cl3O12, polymorph S7

These runs look for the magnetic ground state. They fix a Hubbard U, try several fillings of the open shells, and go on to compare spin orders where there are any to compare.

Starting structure, polymorph S7, from a relaxation in r²SCAN+rVV10 that didn't meet its tolerances
atoms  volume (Å³ an atom)
40     19.544

Our DFT code, linear response in r²SCAN+U, polymorph S7, in a first state, with U in = Er 4.0 eV, cell repeated 2×1×1
Crystal: 80 atoms, lattice volume = 1563.544 Å³
The response gave no U.

Our DFT code, linear response in r²SCAN+U, polymorph S7, in the lowest state of the search below, with U in = Er 4.0 eV, cell repeated 2×1×1
Crystal: 80 atoms, lattice volume = 1563.544 Å³
Er (atom 36 and its equivalents): n₀ = 10.9998, χ₀ = -0.0145 eV⁻¹, χ = -0.0144 eV⁻¹, U = 0.573 eV
Er (atom 37 and its equivalents): n₀ = 10.9997, χ₀ = -0.0145 eV⁻¹, χ = -0.0144 eV⁻¹, U = 0.580 eV
Er (atom 38 and its equivalents): n₀ = 10.9986, χ₀ = -0.0139 eV⁻¹, χ = -0.0138 eV⁻¹, U = 0.673 eV
Er (atom 39 and its equivalents): n₀ = 10.9986, χ₀ = -0.0140 eV⁻¹, χ = -0.0138 eV⁻¹, U = 0.672 eV

U by element, polymorph S7. The U used comes from the state before the last search, as the mean over that element's sites, and the last column is how far it moves when recalculated in that search's lowest state
element  U used (eV)  from                           change (eV)
Er       4.0          not calculated: a trial value  no usable value

Occupation-matrix control in r²SCAN+U, polymorph S7, Er with 11 electrons: 62 of 63 starts converged (its two orbital bases give 63 distinct high-spin fillings), and the lowest 10 are listed.

start                                                                        above lowest (eV an ion)  gap (eV)  moments (μB)
↑ x3 y3 z3 x(y2-z2) y(z2-x2) z(x2-y2) xyz, ↓ x3 y3 z3 y(z2-x2)               0.0000                    0.15      O |m| 0.00 to 0.57 Er |m| 2.96 to 2.96
↑ x3 y3 z3 x(y2-z2) y(z2-x2) z(x2-y2) xyz, ↓ y3 x(y2-z2) y(z2-x2) z(x2-y2)   0.0022                    0.17      O |m| 0.00 to 0.58 Er |m| 2.96 to 2.96
↑ x3 y3 z3 x(y2-z2) y(z2-x2) z(x2-y2) xyz, ↓ x3 y3 x(y2-z2) z(x2-y2)         0.0043                    0.17      O |m| 0.00 to 0.58 Er |m| 2.96 to 2.96
↑ x3 y3 z3 x(y2-z2) y(z2-x2) z(x2-y2) xyz, ↓ x(y2-z2) y(z2-x2) z(x2-y2) xyz  0.0044                    0.15      O |m| 0.00 to 0.58 Er |m| 2.96 to 2.96
↑ x3 y3 z3 x(y2-z2) y(z2-x2) z(x2-y2) xyz, ↓ x3 z3 x(y2-z2) xyz              0.0051                    0.15      O |m| 0.00 to 0.57 Er |m| 2.96 to 2.96
↑ x3 y3 z3 x(y2-z2) y(z2-x2) z(x2-y2) xyz, ↓ x3 z3 y(z2-x2) xyz              0.0067                    0.11      O |m| 0.00 to 0.57 Er |m| 2.96 to 2.96
↑ x3 y3 z3 x(y2-z2) y(z2-x2) z(x2-y2) xyz, ↓ y3 x(y2-z2) y(z2-x2) xyz        0.0070                    0.15      O |m| 0.00 to 0.57 Er |m| 2.96 to 2.96
↑ x3 y3 z3 x(y2-z2) y(z2-x2) z(x2-y2) xyz, ↓ x3 y(z2-x2) z(x2-y2) xyz        0.0094                    0.12      O |m| 0.00 to 0.57 Er |m| 2.96 to 2.96
↑ x3 y3 z3 x(y2-z2) y(z2-x2) z(x2-y2) xyz, ↓ y3 z3 z(x2-y2) xyz              0.0132                    0.13      O |m| 0.00 to 0.58 Er |m| 2.96 to 2.96
↑ x3 y3 z3 x(y2-z2) y(z2-x2) z(x2-y2) xyz, ↓ y3 z3 y(z2-x2) z(x2-y2)         0.0138                    0.17      O |m| 0.00 to 0.58 Er |m| 2.96 to 2.96

The routes to the ground state at that U, polymorph S7. Each is named for its start, which the run is free to leave. The fillings tried have the nominal charge's count of electrons, or one within an electron of it. Where none of them beat the state that the search began with, an element's lowest filling is that state's
route                          E (eV)         gap (eV)  moments (μB)
lowest of all                  -88211.31126   0.148     O |m| 0.00 to 0.57 Er +2.96,-2.96,+2.96,-2.96
each element's lowest filling  -88210.80958   0.101     O |m| 0.00 to 0.57 Er +2.96,-2.96,+2.96,+2.96
Our code's search              -88211.30552   0.147     O |m| 0.00 to 0.57 Er +2.96,-2.96,+2.96,-2.96
U-ramping                      not converged            none

Unlike fillings after relaxation of the cell and atoms in r²SCAN+U+D4, polymorph S7. The spin orders are calculated on filling 1
state      atoms  volume (Å³ an atom)  space group  E (eV)        gap (eV)  moments (μB)
filling 1  40     20.201               P1           -88213.33022  0.128     O |m| 0.00 to 0.57 Er +2.96,+2.96,+2.96,+2.96
filling 2  40     20.221               P1           -88213.32495  0.125     O |m| 0.00 to 0.57 Er +2.96,+2.96,+2.96,+2.96

The primitive cell to which the supercells and wavevectors below refer, and its spins, polymorph S7
a =   6.2562   0.0045   0.0422  (Å; length 6.256)
b =  -0.0955   6.3074   0.0986  (Å; length 6.309)
c =  -1.6288  -0.9281  20.4515  (Å; length 20.537)
element  fractional position   moment (μB)
O        0.5891 0.4852 0.6646  +0.57
O        0.2750 0.1695 0.4939  +0.57
O        0.8824 0.4520 0.5451  +0.57
O        0.1786 0.7255 0.7081  +0.57
O        0.7709 0.0051 0.4930  +0.57
O        0.0146 0.2313 0.7059  +0.57
O        0.5705 0.0436 0.7214  +0.57
O        0.3557 0.7334 0.5493  +0.57
Er       0.8953 0.3040 0.0618  +2.96
Er       0.4440 0.3329 0.9819  +2.96
Er       0.8857 0.8487 0.9846  +2.96
Er       0.4561 0.7883 0.0590  +2.96

The lowest order after its own relaxation in r²SCAN+U+D4, polymorph S7. A supercell has its own k-mesh, so this energy doesn't compare with the primitive cell's
state         atoms  volume (Å³ an atom)  space group  E (eV)         gap (eV)  moments (μB)
lowest order  80     20.054               P1           -176426.69976  0.09      O |m| 0.00 to 0.57 Er +2.96,+2.96,+2.96,+2.96,+2.96,+2.96,+2.96,+2.96
runs in which some moments turned over or changed size, to under a third, and which so ended in another state than they started in: this one



Our DFT code, the run with spin–orbit coupling, polymorph S7. Fully relativistic potentials give this energy a zero of its own.
r²SCAN+U gives a shell that isn't half full too little orbital moment, in an f shell by several times, so its orbital and total moments here are unreliable
Magnetization: |M| = 23.6072 μB,  M = (+23.6072, -0.0011, -0.0004) μB
E sigma→0 (E₀):  -176193.007067 eV
--- Hubbard shell moments (per corrected site; Tr N in electrons; μ in μ_B) ---
  shell 0 (Er): Tr N=10.9993  μ_S=(+2.9019, -0.0003, -0.0002)  μ_L=(+0.9745, -0.0073, -0.0031)  μ=(+3.8763, -0.0076, -0.0033)
  shell 1 (Er): Tr N=10.9994  μ_S=(+2.9018, -0.0003, -0.0002)  μ_L=(+0.9737, -0.0071, -0.0037)  μ=(+3.8755, -0.0075, -0.0039)
  shell 2 (Er): Tr N=10.9967  μ_S=(+2.9043, +0.0003, +0.0001)  μ_L=(+0.9788, +0.0065, +0.0025)  μ=(+3.8832, +0.0068, +0.0026)
  shell 3 (Er): Tr N=10.9991  μ_S=(+2.9022, -0.0002, -0.0001)  μ_L=(+0.9770, -0.0022, -0.0022)  μ=(+3.8792, -0.0024, -0.0023)
  shell 4 (Er): Tr N=10.9993  μ_S=(+2.9019, -0.0003, -0.0002)  μ_L=(+0.9745, -0.0073, -0.0031)  μ=(+3.8763, -0.0076, -0.0033)
  (the other shells' lines are left out)

The calculations on polymorph S7 stopped here
The hybrid's relaxation didn't end.

### Limits

An order is the lowest only among the collinear ones that were tried, and on the one state of the open shells that they started from. Any temperature is for classical spins with fitted couplings. For an open f shell that isn't half filled, those leave out the shell's large anisotropy, and the temperature is no prediction.

## Inelastic neutron scattering of polymorph S7

The phonons here are calculated in the learned interatomic potential that was used for the structure search.

A neutron that creates a phonon loses that phonon's energy, so the scattering at each momentum transfer Q maps the spectrum. For one mode of angular frequency ω and eigenvector e, the strength is |Σ b·exp(−Q·U·Q/2)·(Q·e)/√m|²·(n + 1)·ħ/(2ω). Σ runs over the primitive cell's N atoms, b is the natural element's coherent scattering length in pymatgen's table, U the atom's mean square displacement, m its mass and n the mode's occupation. The dynamical matrix is taken at Q with the atoms' positions in its phases, so e already holds the phase factor through which the atoms interfere. S(Q, E) is the sum of the strengths in an energy bin, averaged over the directions of Q, and divided by N and by the bin's width. Modes under 0.1 THz are left out.

### Polymorph S7

The phonons are the learned potential's, from a supercell of 2320 atoms. In each of 40 shells of Q, 0.25 1/Å thick, 100 vectors were drawn at random. The table gives S(Q, E) in thousandths of fm² per meV and atom, averaged over ranges of Q in 1/Å. Empty rows are skipped. Below the optical modes the scattering comes from few of the vectors, and is the least sure. Warming fills the low modes, but its thermal factor also weakens every one-phonon line, so the warm spectrum can lie under the cold one at high energies.

| Energy (meV) | 20 K, Q 0 to 2 | 20 K, Q 2 to 4 | 20 K, Q 4 to 6 | 20 K, Q 6 to 8 | 20 K, Q 8 to 10 | 300 K, Q 2 to 10 |
| --- | --- | --- | --- | --- | --- | --- |
| 0.0 to 2.6 | 1.5 | 42.3 | 102.8 | 214.4 | 224.3 | 470.8 |
| 2.6 to 5.2 | 16.5 | 209.8 | 470.5 | 672.8 | 686.9 | 497.6 |
| 5.2 to 7.8 | 28.3 | 206.9 | 501.1 | 766.9 | 833.5 | 483.0 |
| 7.8 to 10.4 | 28.0 | 134.5 | 359.0 | 544.2 | 559.0 | 240.7 |
| 10.4 to 13.0 | 20.8 | 96.9 | 235.5 | 335.4 | 392.0 | 150.3 |
| 13.0 to 15.7 | 11.7 | 63.7 | 160.1 | 223.3 | 276.3 | 86.2 |
| 15.7 to 18.3 | 1.1 | 7.7 | 24.1 | 34.8 | 59.3 | 31.7 |
| 18.3 to 20.9 | 7.1 | 37.4 | 108.2 | 170.8 | 266.5 | 115.7 |
| 20.9 to 23.5 | 8.6 | 56.2 | 135.5 | 244.6 | 353.6 | 153.7 |
| 23.5 to 26.1 | 2.3 | 14.2 | 37.8 | 68.1 | 105.0 | 44.1 |
| 26.1 to 28.7 | 0.5 | 4.0 | 9.6 | 17.6 | 27.9 | 11.8 |
| 28.7 to 31.3 | 1.5 | 10.8 | 30.6 | 50.1 | 73.0 | 32.9 |
| 31.3 to 33.9 | 0.2 | 2.8 | 7.1 | 13.1 | 18.5 | 8.4 |
| 33.9 to 36.5 | 0.4 | 3.7 | 10.2 | 16.7 | 26.4 | 11.4 |
| 36.5 to 39.1 | 0.5 | 4.5 | 12.6 | 20.7 | 28.0 | 12.8 |
| 39.1 to 41.7 | 1.5 | 7.5 | 21.9 | 34.3 | 51.1 | 21.7 |
| 41.7 to 44.3 | 0.5 | 2.1 | 5.2 | 8.6 | 13.2 | 5.3 |
| 44.3 to 47.0 | 0.6 | 3.8 | 10.0 | 17.9 | 25.9 | 10.5 |
| 47.0 to 49.6 | 0.5 | 3.8 | 9.4 | 17.5 | 23.8 | 9.7 |
| 49.6 to 52.2 | 0.2 | 1.5 | 3.7 | 6.0 | 9.0 | 3.7 |
| 52.2 to 54.8 | 0.5 | 2.8 | 7.9 | 14.0 | 21.2 | 8.0 |
| 54.8 to 57.4 | 0.2 | 1.1 | 2.9 | 5.5 | 8.2 | 2.9 |
| 57.4 to 60.0 | 0.2 | 1.1 | 2.7 | 4.6 | 6.3 | 2.4 |
| 60.0 to 62.6 | 0.3 | 1.6 | 4.3 | 9.2 | 12.4 | 4.5 |
| 62.6 to 65.2 | 0.7 | 3.0 | 7.1 | 12.8 | 17.8 | 6.9 |
| 65.2 to 67.8 | 0.2 | 0.6 | 2.0 | 3.2 | 5.2 | 1.9 |
| 67.8 to 70.4 | 0.2 | 0.9 | 1.8 | 3.8 | 6.6 | 2.2 |
| 70.4 to 73.0 | 0.1 | 0.6 | 1.5 | 2.3 | 3.5 | 1.4 |
| 73.0 to 75.6 | 0.0 | 0.0 | 0.0 | 0.0 | 0.0 | 0.0 |
| 101.7 to 104.3 | 0.4 | 3.4 | 4.5 | 13.8 | 11.9 | 4.0 |
| 195.6 to 198.2 | 0.6 | 7.5 | 9.1 | 11.7 | 18.9 | 1.1 |

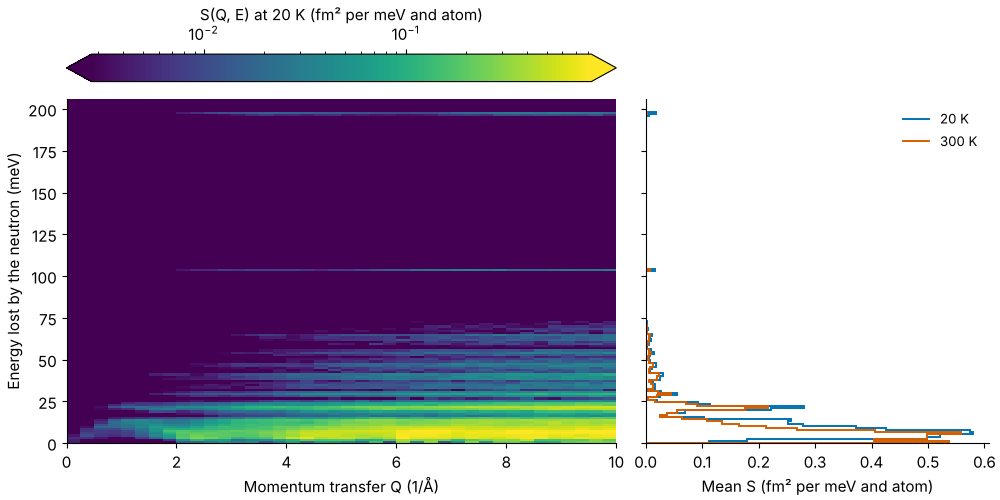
The coherent one-phonon scattering by a powder of S7 at 20 K (left, on a logarithmic scale), and its mean over Q from 2 to 10 1/Å at two temperatures (right). The speckle comes from sampling 100 vectors in each shell of Q.

These are the peaks of the mean spectrum at 20 K. A peak is a bin, 1.30 meV wide, that stands over three combined standard errors above the dip between it and any higher one. The search starts after the first bin that lies wholly above 0.1 THz, and at most the ten highest are listed.

| Energy (meV) | THz | S (fm² per meV and atom) | Standard error of S over ten batches of directions |
| --- | --- | --- | --- |
| 5.9 | 1.42 | 0.5795 | ±0.0082 |
| 21.5 | 5.20 | 0.2808 | ±0.0037 |
| 29.3 | 7.10 | 0.0550 | ±0.0012 |
| 34.6 | 8.36 | 0.0161 | ±0.0005 |
| 41.1 | 9.93 | 0.0313 | ±0.0008 |
| 47.6 | 11.51 | 0.0190 | ±0.0005 |
| 54.1 | 13.09 | 0.0149 | ±0.0003 |
| 64.6 | 15.61 | 0.0121 | ±0.0002 |
| 103.7 | 25.07 | 0.0168 | ±0.0002 |
| 197.6 | 47.78 | 0.0176 | ±0.0002 |

### Limits

As a test, six supercells were drawn from the harmonic phonons' own distribution of displacements, with zero-point motion. This is the rms force that the harmonic constants miss in them, as a share of the whole, at the first of 100, 300 and 600 K where it passes 40%. The test's supercell is smaller than the phonons', and has harmonic constants of its own. A large share need not shift an element's mean frequency much.

| T (K) | All atoms of S7 | O | Cl | Rb | Er |
| --- | --- | --- | --- | --- | --- |
| 100 | 95% | 96% | 22% | 25% | 30% |

The bars cover the sampling alone. Incoherent scattering, absorption, scattering by several phonons and the modes' widths are left out, as is which Q and E an instrument can reach. For these phonons DFT's structure of S7 was relaxed afresh in the learned potential, which changed it by 2.2% in volume and up to 1.13 Å in an atom's place. The phonons are those of the result, which can differ from the search's structure too. With the force constants interpolated between the supercell's own wave vectors, S7 has imaginary modes down to 0.08i THz, which are left out of any sum that meets them. At q = (0, 0, 1/2) in the conventional cell's reciprocal axes, interpolation gives 0.08i THz, and a supercell that holds that wave vector gives 0.13 THz. So that mode is an artefact of the interpolation. In S7 95% of the rms force at 100 K isn't harmonic, so its values at that temperature and above are rough. No separate long-range electric term is added to the phonons, so the splitting of longitudinal from transverse optical modes is missing at Γ and rough near it. The potential has no spins, and magnetic scattering is left out.

## Local structure and the atoms' vibrations of polymorph S7

The phonons here are calculated in the learned interatomic potential that was used for the structure search.

Total scattering and X-ray absorption fine structure see distances between atoms, blurred by vibration. Neighbours tend to move together, so the blur is less than their separate motions would give. For two atoms joined by the unit vector d, the mean square relative displacement is σ² = d·U₁·d + d·U₂·d − 2⟨(d·u₁)(d·u₂)⟩, where U is an atom's own mean square displacement and the last term is summed over all the phonons with their phases.

### Polymorph S7

The phonons are the learned potential's, from a supercell of 2320 atoms and a mesh of 12×12×4 wave vectors. Distances are those of its static structure, with no thermal expansion.

#### Near contacts

Each row is a set of contacts that symmetry makes equal, in the first shell of its two elements. Two elements are listed if their shortest distance is within 1.25 times the larger of their nearest-neighbour distances. A shell ends at the widest gap in their distances that begins within 1.35 times the shortest. σ² is in Å². The last column is the share of the two atoms' separate motion at 300 K that their moving together removes.

| Pair | Length (Å) | In the primitive cell | σ² at 20 K | σ² at 100 K | σ² at 200 K | σ² at 300 K | σ² at 450 K | σ² at 600 K | Correlation |
| --- | --- | --- | --- | --- | --- | --- | --- | --- | --- |
| O–O | 1.206 | 1 | 0.0013 | 0.0013 | 0.0013 | 0.0013 | 0.0013 | 0.0014 | 99% |
| O–O | 1.206 | 1 | 0.0013 | 0.0013 | 0.0013 | 0.0013 | 0.0013 | 0.0014 | 99% |
| O–O | 1.207 | 1 | 0.0013 | 0.0013 | 0.0013 | 0.0013 | 0.0013 | 0.0014 | 99% |
| O–O | 1.207 | 1 | 0.0013 | 0.0013 | 0.0013 | 0.0013 | 0.0013 | 0.0014 | 99% |
| O–O | 1.207 | 1 | 0.0013 | 0.0013 | 0.0013 | 0.0013 | 0.0013 | 0.0014 | 99% |
| O–O | 1.207 | 1 | 0.0013 | 0.0013 | 0.0013 | 0.0013 | 0.0013 | 0.0014 | 99% |
| O–O | 1.208 | 1 | 0.0013 | 0.0013 | 0.0013 | 0.0013 | 0.0013 | 0.0014 | 99% |
| O–O | 1.208 | 1 | 0.0013 | 0.0013 | 0.0013 | 0.0013 | 0.0013 | 0.0014 | 99% |
| O–O | 1.519 | 1 | 0.0025 | 0.0025 | 0.0026 | 0.0026 | 0.0029 | 0.0034 | 95% |
| O–O | 1.519 | 1 | 0.0025 | 0.0025 | 0.0026 | 0.0026 | 0.0029 | 0.0033 | 95% |
| Rb–O | 2.734 | 1 | 0.0047 | 0.0064 | 0.0098 | 0.0136 | 0.0196 | 0.0258 | 66% |
| Rb–O | 2.742 | 1 | 0.0048 | 0.0067 | 0.0103 | 0.0144 | 0.0208 | 0.0274 | 65% |
| Rb–O | 2.767 | 1 | 0.0047 | 0.0063 | 0.0096 | 0.0133 | 0.0192 | 0.0252 | 65% |
| Rb–O | 2.768 | 1 | 0.0047 | 0.0063 | 0.0096 | 0.0133 | 0.0192 | 0.0252 | 64% |
| Er–O | 2.161 | 1 | 0.0028 | 0.0029 | 0.0034 | 0.0042 | 0.0056 | 0.0071 | 75% |
| Er–O | 2.161 | 1 | 0.0028 | 0.0029 | 0.0034 | 0.0042 | 0.0056 | 0.0071 | 75% |
| Er–O | 2.166 | 1 | 0.0029 | 0.0030 | 0.0035 | 0.0043 | 0.0057 | 0.0073 | 75% |
| Er–O | 2.167 | 1 | 0.0029 | 0.0030 | 0.0035 | 0.0043 | 0.0057 | 0.0073 | 74% |
| Er–O | 2.192 | 1 | 0.0030 | 0.0031 | 0.0037 | 0.0046 | 0.0062 | 0.0079 | 84% |
| Er–O | 2.192 | 1 | 0.0030 | 0.0031 | 0.0037 | 0.0046 | 0.0062 | 0.0079 | 84% |
| Er–O | 2.197 | 1 | 0.0030 | 0.0032 | 0.0038 | 0.0047 | 0.0064 | 0.0082 | 84% |
| Er–O | 2.197 | 1 | 0.0030 | 0.0032 | 0.0038 | 0.0047 | 0.0064 | 0.0082 | 84% |
| Er–O | 2.302 | 1 | 0.0033 | 0.0038 | 0.0051 | 0.0066 | 0.0092 | 0.0120 | 58% |
| Er–O | 2.302 | 1 | 0.0033 | 0.0038 | 0.0051 | 0.0066 | 0.0092 | 0.0120 | 59% |
| Er–O | 2.313 | 1 | 0.0034 | 0.0040 | 0.0053 | 0.0070 | 0.0098 | 0.0128 | 57% |
| Er–O | 2.315 | 1 | 0.0035 | 0.0040 | 0.0054 | 0.0071 | 0.0099 | 0.0129 | 56% |
| Er–O | 2.408 | 1 | 0.0047 | 0.0053 | 0.0073 | 0.0099 | 0.0141 | 0.0185 | 62% |
| Er–O | 2.409 | 1 | 0.0047 | 0.0053 | 0.0073 | 0.0100 | 0.0142 | 0.0186 | 62% |
| Er–O | 2.415 | 1 | 0.0048 | 0.0054 | 0.0076 | 0.0103 | 0.0148 | 0.0194 | 61% |
| Er–O | 2.416 | 1 | 0.0048 | 0.0055 | 0.0077 | 0.0105 | 0.0149 | 0.0196 | 61% |
| Er–O | 2.419 | 1 | 0.0040 | 0.0045 | 0.0060 | 0.0080 | 0.0112 | 0.0146 | 52% |
| Er–O | 2.419 | 1 | 0.0040 | 0.0045 | 0.0060 | 0.0080 | 0.0112 | 0.0146 | 52% |
| Er–O | 2.422 | 1 | 0.0040 | 0.0045 | 0.0060 | 0.0080 | 0.0112 | 0.0146 | 52% |
| Er–O | 2.423 | 1 | 0.0040 | 0.0045 | 0.0060 | 0.0080 | 0.0113 | 0.0148 | 51% |
| Er–O | 2.471 | 1 | 0.0042 | 0.0047 | 0.0064 | 0.0085 | 0.0121 | 0.0158 | 50% |
| Er–O | 2.472 | 1 | 0.0041 | 0.0047 | 0.0064 | 0.0086 | 0.0121 | 0.0158 | 50% |
| Er–O | 2.472 | 1 | 0.0041 | 0.0047 | 0.0064 | 0.0086 | 0.0121 | 0.0158 | 51% |
| Er–O | 2.472 | 1 | 0.0042 | 0.0047 | 0.0064 | 0.0086 | 0.0121 | 0.0158 | 50% |
| Rb–Cl | 3.091 | 1 | 0.0041 | 0.0053 | 0.0084 | 0.0120 | 0.0175 | 0.0232 | 63% |
| Rb–Cl | 3.092 | 1 | 0.0041 | 0.0053 | 0.0085 | 0.0121 | 0.0177 | 0.0233 | 63% |
| Rb–Cl | 3.095 | 1 | 0.0041 | 0.0053 | 0.0085 | 0.0121 | 0.0177 | 0.0233 | 63% |
| Rb–Cl | 3.096 | 1 | 0.0041 | 0.0053 | 0.0085 | 0.0121 | 0.0177 | 0.0234 | 63% |
| Rb–Cl | 3.127 | 1 | 0.0045 | 0.0061 | 0.0099 | 0.0143 | 0.0210 | 0.0277 | 64% |
| Rb–Cl | 3.128 | 1 | 0.0045 | 0.0061 | 0.0101 | 0.0144 | 0.0212 | 0.0281 | 64% |
| Rb–Cl | 3.129 | 1 | 0.0045 | 0.0062 | 0.0101 | 0.0145 | 0.0214 | 0.0283 | 65% |
| Rb–Cl | 3.133 | 1 | 0.0045 | 0.0062 | 0.0102 | 0.0146 | 0.0215 | 0.0284 | 64% |
| Rb–Cl | 3.133 | 1 | 0.0043 | 0.0058 | 0.0093 | 0.0134 | 0.0196 | 0.0259 | 61% |
| Rb–Cl | 3.133 | 1 | 0.0043 | 0.0058 | 0.0093 | 0.0133 | 0.0196 | 0.0259 | 61% |
| Rb–Cl | 3.134 | 1 | 0.0046 | 0.0062 | 0.0103 | 0.0148 | 0.0217 | 0.0287 | 65% |
| Rb–Cl | 3.135 | 1 | 0.0046 | 0.0063 | 0.0103 | 0.0148 | 0.0218 | 0.0289 | 65% |
| Rb–Cl | 3.136 | 1 | 0.0046 | 0.0063 | 0.0104 | 0.0149 | 0.0219 | 0.0290 | 65% |
| Rb–Cl | 3.137 | 1 | 0.0046 | 0.0063 | 0.0104 | 0.0150 | 0.0220 | 0.0292 | 65% |
| Rb–Cl | 3.143 | 1 | 0.0044 | 0.0060 | 0.0098 | 0.0141 | 0.0207 | 0.0274 | 61% |
| Rb–Cl | 3.143 | 1 | 0.0044 | 0.0060 | 0.0098 | 0.0140 | 0.0206 | 0.0273 | 61% |
| Rb–Cl | 3.151 | 1 | 0.0045 | 0.0063 | 0.0105 | 0.0150 | 0.0221 | 0.0293 | 57% |
| Rb–Cl | 3.152 | 1 | 0.0045 | 0.0063 | 0.0105 | 0.0151 | 0.0222 | 0.0294 | 57% |
| Rb–Cl | 3.155 | 1 | 0.0044 | 0.0062 | 0.0102 | 0.0147 | 0.0216 | 0.0286 | 55% |
| Rb–Cl | 3.155 | 1 | 0.0044 | 0.0062 | 0.0102 | 0.0147 | 0.0216 | 0.0286 | 55% |
| Rb–Cl | 3.156 | 1 | 0.0046 | 0.0065 | 0.0108 | 0.0155 | 0.0229 | 0.0303 | 57% |
| Rb–Cl | 3.157 | 1 | 0.0046 | 0.0065 | 0.0108 | 0.0155 | 0.0229 | 0.0303 | 57% |
| Rb–Cl | 3.158 | 1 | 0.0044 | 0.0062 | 0.0102 | 0.0147 | 0.0216 | 0.0286 | 55% |
| Rb–Cl | 3.158 | 1 | 0.0044 | 0.0062 | 0.0102 | 0.0147 | 0.0215 | 0.0285 | 54% |
| Rb–Cl | 3.255 | 1 | 0.0064 | 0.0104 | 0.0184 | 0.0270 | 0.0400 | 0.0531 | 66% |
| Rb–Cl | 3.255 | 1 | 0.0065 | 0.0104 | 0.0186 | 0.0272 | 0.0404 | 0.0536 | 66% |
| Rb–Cl | 3.327 | 1 | 0.0066 | 0.0139 | 0.0255 | 0.0376 | 0.0560 | 0.0745 | 45% |
| Rb–Cl | 3.367 | 1 | 0.0073 | 0.0165 | 0.0308 | 0.0455 | 0.0678 | 0.0902 | 39% |
| Er–Cl | 2.755 | 1 | 0.0032 | 0.0038 | 0.0057 | 0.0080 | 0.0117 | 0.0154 | 77% |
| Er–Cl | 2.759 | 1 | 0.0032 | 0.0038 | 0.0059 | 0.0083 | 0.0120 | 0.0158 | 77% |
| Er–Cl | 2.768 | 1 | 0.0032 | 0.0039 | 0.0059 | 0.0083 | 0.0121 | 0.0160 | 76% |
| Er–Cl | 2.773 | 1 | 0.0033 | 0.0039 | 0.0061 | 0.0085 | 0.0124 | 0.0164 | 76% |

Where a shell is narrow, a measurement sees its thermal σ² and the static variance of its lengths added together. By kind, and split at any gap of over 0.2 Å, these are:

| Pair | Contacts in the primitive cell | Mean length (Å) | Static variance (Å²) | Thermal σ² at 20 K (Å²) | At 300 K | Range of lengths (Å) | Range of σ² at 300 K |
| --- | --- | --- | --- | --- | --- | --- | --- |
| O–O from 1.21 Å | 8 | 1.207 | 0.0000 | 0.0013 | 0.0013 | 1.206 to 1.208 | 0.0013 to 0.0013 |
| O–O from 1.52 Å | 2 | 1.519 | 0.0000 | 0.0025 | 0.0026 | 1.519 to 1.519 | 0.0026 to 0.0026 |
| Rb–O | 4 | 2.753 | 0.0002 | 0.0048 | 0.0137 | 2.734 to 2.768 | 0.0133 to 0.0144 |
| Er–O | 24 | 2.328 | 0.0136 | 0.0037 | 0.0071 | 2.161 to 2.472 | 0.0042 to 0.0105 |
| Rb–Cl | 28 | 3.158 | 0.0041 | 0.0048 | 0.0171 | 3.091 to 3.367 | 0.0120 to 0.0455 |
| Er–Cl | 4 | 2.764 | 0.0001 | 0.0032 | 0.0083 | 2.755 to 2.773 | 0.0080 to 0.0085 |

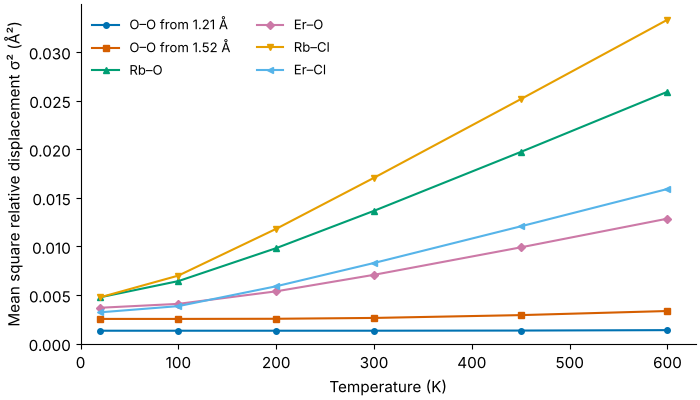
The mean σ² of each kind of near contact in S7. A stiff bond has a small value that rises slowly.

#### Pair distribution

Every pair within 13.5 Å adds a Gaussian of variance σ² at its distance. With ρᵢⱼ(r) the pairs of two elements per Å and per atom, each counted from both of its atoms, ρ the atoms per Å³ and w an element's weight, G(r) = Σ wᵢ·wⱼ·ρᵢⱼ(r)/(⟨w⟩²·r) − 4πr·ρ. Here ρ = 1/19.974. For X-rays w is taken as the atomic number, and for neutrons it is the natural element's scattering length in pymatgen's table. At 300 K, in 1/Å²:

| r (Å) | X-rays | neutrons |
| --- | --- | --- |
| 1.20 | −0.16 | 1.89 |
| 1.30 | −0.80 | −0.72 |
| 1.40 | −0.87 | −0.85 |
| 1.50 | −0.86 | −0.59 |
| 1.60 | −0.98 | −0.90 |
| 1.70 | −1.07 | −1.06 |
| 1.80 | −1.13 | −1.12 |
| 1.90 | −1.19 | −1.18 |
| 2.00 | −1.20 | −1.19 |
| 2.10 | −0.47 | −0.68 |
| 2.20 | 0.40 | −0.06 |
| 2.30 | 0.04 | −0.28 |
| 2.40 | 0.20 | −0.13 |
| 2.50 | −0.30 | −0.36 |
| 2.60 | −0.88 | −0.59 |
| 2.70 | −0.54 | −0.33 |
| 2.80 | −0.40 | −0.11 |
| 2.90 | −0.66 | 0.11 |
| 3.00 | −0.02 | 0.95 |
| 3.10 | 1.58 | 1.91 |
| 3.20 | 4.85 | 2.26 |
| 3.30 | 2.09 | 1.39 |
| 3.40 | −0.70 | 0.71 |
| 3.50 | −1.08 | 0.47 |
| 3.60 | −0.99 | 0.18 |
| 3.70 | 0.08 | −0.09 |
| 3.80 | 1.92 | −0.21 |
| 3.90 | 1.84 | −0.38 |
| 4.00 | 1.51 | −0.41 |
| 4.10 | 3.24 | −0.02 |
| 4.20 | 3.92 | 0.30 |
| 4.30 | 2.34 | 0.25 |
| 4.40 | 1.21 | 0.21 |
| 4.50 | 0.87 | 0.22 |
| 4.60 | 1.30 | 0.27 |
| 4.70 | 1.37 | 0.04 |
| 4.80 | −0.18 | −0.55 |
| 4.90 | −1.49 | −0.94 |
| 5.00 | −1.54 | −0.88 |
| 5.10 | −0.69 | −0.32 |
| 5.20 | 0.32 | 0.39 |
| 5.30 | 0.61 | 0.64 |
| 5.40 | −0.04 | 0.21 |
| 5.50 | −0.81 | −0.30 |
| 5.60 | −1.13 | −0.49 |
| 5.70 | −1.16 | −0.48 |
| 5.80 | −1.11 | −0.45 |
| 5.90 | −1.02 | −0.36 |
| 6.00 | −0.68 | −0.13 |
| 6.10 | 0.68 | 0.39 |
| 6.20 | 2.92 | 1.00 |
| 6.30 | 2.75 | 0.99 |
| 6.40 | 0.40 | 0.42 |
| 6.50 | −0.83 | −0.09 |
| 6.60 | −1.05 | −0.38 |
| 6.70 | −0.65 | −0.34 |
| 6.80 | −0.27 | −0.06 |
| 6.90 | −0.06 | 0.14 |
| 7.00 | 0.64 | 0.17 |
| 7.10 | 1.15 | 0.08 |
| 7.20 | 1.87 | 0.06 |
| 7.30 | 3.20 | 0.21 |
| 7.40 | 3.49 | 0.32 |
| 7.50 | 3.29 | 0.37 |
| 7.60 | 2.89 | 0.32 |
| 7.70 | 1.77 | 0.19 |
| 7.80 | 0.59 | 0.09 |
| 7.90 | −0.26 | −0.01 |
| 8.00 | −0.98 | −0.26 |

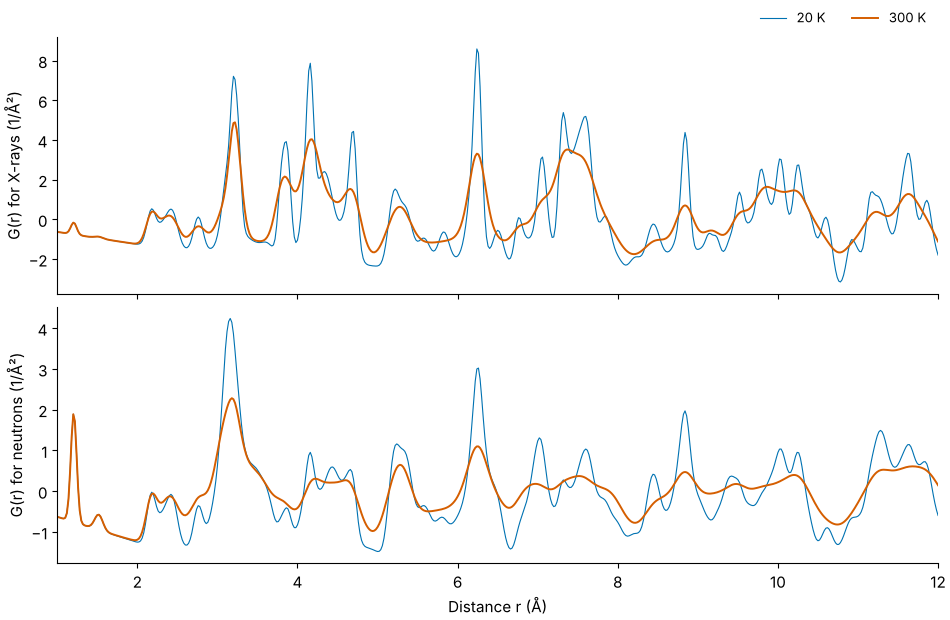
The reduced pair distribution function of S7 at 20 and 300 K, weighted for X-rays and for neutrons. The peaks' widths come from harmonic vibration alone, with no instrument's blur.

#### Kinetic energies and isotopes

An atom's kinetic energy K is half of its share of every mode's energy, and its mean force constant is its mass times its mean square angular frequency. K exceeds the classical 3kT/2 by an amount that, when hot, goes as the force constant over the mass, so among one element's sites the stiffest draws the heavy isotopes most. Modes too soft to count elsewhere are given their classical energy here. For a nominal isotope one unit heavier than the element's mean mass m, whether or not it has one, ln β = (K/kT − 3/2)/(m + 1), to first order in the mass. For the first site below at 300 K that is (50.041/25.852 − 1.5)/(16.00 + 1) = 25.63×10⁻³. Between two phases at equilibrium the difference of their 1000 ln β is the vibrational part of the fractionation, per thousand. In the heaviest elements the nucleus's size matters more.

| Element | Atoms | Nearest neighbour (Å) | K at 20 K (meV) | K at 300 K | K at 600 K | Force constant (N/m) | 1000 ln β at 300 K | At 600 K |
| --- | --- | --- | --- | --- | --- | --- | --- | --- |
| O | 1 | 1.519 | 32.702 | 50.041 | 83.818 | 166 | 25.63 | 7.12 |
| O | 1 | 2.161 | 37.108 | 50.634 | 83.816 | 162 | 26.98 | 7.12 |
| O | 1 | 1.519 | 32.611 | 50.002 | 83.798 | 165 | 25.54 | 7.10 |
| O | 1 | 1.207 | 31.261 | 57.476 | 90.637 | 404 | 42.55 | 14.88 |
| O | 1 | 1.207 | 30.976 | 57.413 | 90.601 | 403 | 42.41 | 14.84 |
| O | 1 | 2.166 | 36.839 | 50.471 | 83.726 | 160 | 26.61 | 7.02 |
| O | 1 | 1.206 | 29.810 | 57.366 | 90.616 | 404 | 42.30 | 14.86 |
| O | 1 | 1.208 | 31.133 | 57.439 | 90.609 | 403 | 42.46 | 14.85 |
| O | 1 | 1.206 | 29.894 | 57.375 | 90.622 | 404 | 42.32 | 14.87 |
| O | 1 | 1.208 | 30.693 | 57.340 | 90.551 | 401 | 42.24 | 14.79 |
| O | 1 | 1.208 | 30.694 | 57.340 | 90.551 | 401 | 42.24 | 14.78 |
| O | 1 | 1.207 | 29.704 | 57.341 | 90.597 | 403 | 42.24 | 14.84 |
| O | 1 | 1.519 | 32.700 | 50.041 | 83.818 | 166 | 25.63 | 7.13 |
| O | 1 | 2.161 | 37.112 | 50.637 | 83.818 | 162 | 26.99 | 7.12 |
| O | 1 | 1.519 | 32.533 | 49.971 | 83.782 | 165 | 25.47 | 7.08 |
| O | 1 | 1.207 | 30.985 | 57.416 | 90.603 | 403 | 42.41 | 14.84 |
| O | 1 | 1.207 | 31.273 | 57.478 | 90.639 | 404 | 42.55 | 14.89 |
| O | 1 | 2.167 | 36.740 | 50.412 | 83.693 | 159 | 26.47 | 6.98 |
| O | 1 | 1.208 | 31.133 | 57.439 | 90.609 | 403 | 42.46 | 14.85 |
| O | 1 | 1.207 | 29.657 | 57.298 | 90.567 | 402 | 42.14 | 14.80 |
| O | 1 | 1.207 | 29.751 | 57.331 | 90.591 | 403 | 42.22 | 14.83 |
| O | 1 | 1.206 | 29.954 | 57.360 | 90.606 | 404 | 42.28 | 14.85 |
| O | 1 | 1.207 | 29.653 | 57.323 | 90.583 | 403 | 42.20 | 14.82 |
| O | 1 | 1.206 | 30.014 | 57.377 | 90.618 | 404 | 42.32 | 14.86 |
| Cl | 1 | 3.127 | 12.119 | 40.179 | 78.261 | 40 | 1.49 | 0.37 |
| Cl | 1 | 2.755 | 14.967 | 40.818 | 78.586 | 58 | 2.16 | 0.55 |
| Cl | 1 | 3.129 | 12.095 | 40.175 | 78.259 | 40 | 1.48 | 0.37 |
| Cl | 1 | 2.759 | 14.877 | 40.793 | 78.574 | 57 | 2.14 | 0.54 |
| Cl | 1 | 2.773 | 14.961 | 40.812 | 78.583 | 58 | 2.16 | 0.54 |
| Cl | 1 | 2.768 | 15.064 | 40.840 | 78.598 | 59 | 2.19 | 0.55 |
| Rb | 1 | 3.129 | 7.434 | 39.349 | 77.843 | 39 | 0.26 | 0.06 |
| Rb | 1 | 2.768 | 8.773 | 39.554 | 77.946 | 53 | 0.35 | 0.09 |
| Rb | 1 | 2.742 | 8.256 | 39.477 | 77.907 | 48 | 0.31 | 0.08 |
| Rb | 1 | 3.127 | 7.621 | 39.373 | 77.855 | 41 | 0.27 | 0.07 |
| Rb | 1 | 2.734 | 8.358 | 39.492 | 77.915 | 49 | 0.32 | 0.08 |
| Rb | 1 | 2.767 | 8.769 | 39.553 | 77.946 | 53 | 0.35 | 0.09 |
| Er | 1 | 2.161 | 12.443 | 40.513 | 78.441 | 236 | 0.40 | 0.10 |
| Er | 1 | 2.167 | 12.401 | 40.505 | 78.437 | 235 | 0.40 | 0.10 |
| Er | 1 | 2.166 | 12.407 | 40.508 | 78.438 | 236 | 0.40 | 0.10 |
| Er | 1 | 2.161 | 12.434 | 40.511 | 78.440 | 236 | 0.40 | 0.10 |

### Limits

As a test, six supercells were drawn from the harmonic phonons' own distribution of displacements, with zero-point motion. This is the rms force that the harmonic constants miss in them, as a share of the whole, at the first of 100, 300 and 600 K where it passes 40%. The test's supercell is smaller than the phonons', and has harmonic constants of its own. A large share need not shift an element's mean frequency much.

| T (K) | All atoms of S7 | O | Cl | Rb | Er |
| --- | --- | --- | --- | --- | --- |
| 100 | 95% | 96% | 22% | 25% | 30% |

The motion is harmonic, so the peaks are symmetric. These values have no error bar of their own. For these phonons DFT's structure of S7 was relaxed afresh in the learned potential, which changed it by 2.2% in volume and up to 1.13 Å in an atom's place. The phonons are those of the result, which can differ from the search's structure too. With the force constants interpolated between the supercell's own wave vectors, S7 has imaginary modes down to 0.08i THz, which are left out of any sum that meets them. At q = (0, 0, 1/2) in the conventional cell's reciprocal axes, interpolation gives 0.08i THz, and a supercell that holds that wave vector gives 0.13 THz. So that mode is an artefact of the interpolation. The potential has no spins, so magnetic order, its heat capacity and its coupling to the lattice are left out. In S7 95% of the rms force at 100 K isn't harmonic, so its values at that temperature and above are rough. No separate long-range electric term is added to the phonons, so the splitting of longitudinal from transverse optical modes is missing at Γ and rough near it.
